# Simulated properties of Cs3ReS3F, polymorph S3 (part 2 of 2)

The nominal charges in Cs3ReS3F are Cs +1, Re +4, S -2 and F -1. A structure search gave the polymorphs and their orderings their names. “The learned potential” is the interatomic potential of that search. PET-MAD and PET-OMat are open learned potentials, and are named wherever they're used. These logs supplement a report on the compound, whose other calculations supply the inputs that aren't derived here.

S3, an ordered state, as relaxed in r²SCAN+rVV10 with no U, in fractional coordinates:
Cm; a 15.616, b 7.893, c 8.015, α 90.0, β 102.9, γ 90.0
Cs 2a 0.376 0.000 0.457
Cs 2a 0.388 0.500 0.538
Cs 2a 0.163 0.000 0.077
Cs 2a 0.224 0.500 0.083
Cs 2a 0.152 0.500 0.520
Cs 2a 0.143 0.000 0.532
Re 4b 0.447 0.148 0.952
S 4b 0.039 0.284 0.789
S 4b 0.311 0.215 0.832
S 4b 0.494 0.768 0.219
F 4b 0.241 0.250 0.360
Cs has 6 or 8 S/F at 2.86–3.95 Å; Re has 3 S at 2.20 Å; Re–Re contacts of 2.34 Å.
By those neighbours, the Cs polyhedra share corners, edges and faces with one another and form a three-dimensional network; no two Re share an anion. All the bonds between cations and anions together form a three-dimensional network.

A calculation below may use another cell or other axes, or relax the structure again.

## Optical transitions of the defects in polymorph S3 of Cs₃ReS₃F

Light moves an electron faster than the atoms can follow. So a defect absorbs at its level's distance from a band plus the energy by which its new charge then relaxes, and emits at that distance less the relaxation of its old one. Each of those relaxation energies needs one charge calculated with the atoms where the other charge had left them.

The supercell of 64 atoms, the settings of VASP's r²SCAN+rVV10, the formation energy and the crystal's chemical potentials are those of the native point defects. There the perfect cell's energy was −1315.7547 eV, and HSE06's band edges gave E_v = 1.483 eV and a gap of 1.84 eV.

In such a cell the atoms screen the old charge q′, and only the electrons screen the new one, q. A unit charge's images cost 0.4209 eV with the electronic permittivity (as DFT gave it for the dielectric response, with principal values of 3.79, 3.92 and 3.93) and 0.1994 eV with the static one, so the relaxed atoms hold a charge p = −q′(1 − 0.1994/0.4209). After Gake, Kumagai, Freysoldt and Oba, the correction is then the old charge's own, less 0.4209(q′ + p)², plus 0.4209(q + p)², less (q + p)C + (q − q′)C′. C is the constant by which the sudden change of potential at the far atoms differs from a point charge's, and C′ is the old charge's such constant, from its table. That point charge is put on the atom with the largest share of the orbital, if that is over a quarter, and otherwise on the defect. A transition's error bar has those two constants' scatter and the two states' change with k. Levels in the gap were taken with common defects first. The list needn't be complete, and some of its defects may be rare.

### The S interstitial (0/−1)

Among the native defects, the two relaxed states gave these values.

| State | E_defect − E_perfect (eV) | Far atoms' constant (V) | E_corr (eV) | E_f against the pure elements, at E_F = 0 (eV) |
|---|---|---|---|---|
| S interstitial at 0 | −7.492 | 0.000 | 0.000 | 0.39 |
| S interstitial at −1 | −4.327 | −0.118 | 0.082 | 2.15 |

At charge 0, with the atoms of charge −1, VASP ended with these iterations and levels, in eV.

```
       N       E                     dE             d eps       ncg     rms          rms(c)
...
DAV:   2    -0.132290013937E+04   -0.73261E-01   -0.12122E+00   792   0.871E+00    0.324E+00
DAV:   3    -0.132289232535E+04    0.78140E-02   -0.22321E-01   872   0.176E+00    0.179E+00
DAV:   4    -0.132289355615E+04   -0.12308E-02   -0.73675E-02   888   0.108E+00    0.593E-01
DAV:   5    -0.132289406186E+04   -0.50571E-03   -0.21577E-02   880   0.720E-01    0.406E-01
DAV:   6    -0.132289399292E+04    0.68940E-04   -0.38543E-03   632   0.343E-01    0.158E-01
DAV:   7    -0.132289398905E+04    0.38687E-05   -0.57668E-04   336   0.176E-01
   1 F= -.13228940E+04 E0= -.13228940E+04  d E =-.123972E-24

  free  energy   TOTEN  =     -1322.89398905 eV
  energy  without entropy=    -1322.89398905  energy(sigma->0) =    -1322.89398905

 k-point     1 :       0.2300    0.2280    0.2500
  band No.  band energies     occupation
    234       1.5755      2.00000
    235       1.6509      2.00000
    236       1.7186      2.00000
    237       1.7815      2.00000
    238       1.8222      2.00000
    239       1.9476      2.00000
    240       2.6386      0.00000
    241       3.2172      0.00000
    242       3.3377      0.00000
    243       3.4665      0.00000
    244       3.5460      0.00000
    245       3.6178      0.00000
```

This single point took 4 min of wall time on 16 CPU cores. Its potentials at the atoms were these, and are compared with those of the old charge's relaxed cell. Its atoms are F 1 to 8, S 9 to 33, Cs 34 to 57 and Re 58 to 65.

```
       1 -80.2506       2 -80.2057       3 -80.1891       4 -80.2163       5 -80.1954
       6 -80.1718       7 -80.1779       8 -80.1778       9 -91.7805      10 -91.7332
      11 -91.7559      12 -91.7282      13 -92.9550      14 -91.9873      15 -91.7424
      16 -91.7257      17 -91.7756      18 -91.7564      19 -91.6270      20 -91.6360
      21 -91.7149      22 -92.0330      23 -91.7228      24 -91.8055      25 -91.7297
      26 -91.6964      27 -91.8879      28 -91.7243      29 -92.0300      30 -91.7056
      31 -91.6404      32 -91.6570      33 -92.9444      34 -53.9355      35 -54.7118
      36 -54.3162      37 -54.1402      38 -54.1677      39 -54.6198      40 -53.8461
      41 -54.4982      42 -54.2448      43 -54.2725      44 -54.2728      45 -54.5890
      46 -53.9731      47 -54.6136      48 -54.1005      49 -54.1432      50 -54.1392
      51 -54.6355      52 -53.8455      53 -54.4806      54 -54.2362      55 -54.2501
      56 -54.2463      57 -54.7975      58 -50.8563      59 -50.8565      60 -50.8897
      61 -50.8718      62 -51.4257      63 -51.4110      64 -50.8276      65 -50.8347
```

Here p = 0.526, and C = 0.032 V with a scatter of 0.031 V, so the correction is 0.082 − 0.4209 × (−0.474)² + 0.4209 × (0.526)² − (0.526)(0.032) − (+1)(−0.118) = +0.205 eV. Charge 0 then relaxes by (−1322.8940 + (0.205)) − (−1323.2466 + (0.000)) = 0.56 eV.

At charge −1, with the atoms of charge 0, VASP ended with these iterations and levels, in eV.

```
       N       E                     dE             d eps       ncg     rms          rms(c)
DAV:   1    -0.131997273173E+04   -0.13200E+04   -0.52754E-03   624   0.253E-01    0.144E-01
DAV:   2    -0.131997277848E+04   -0.46743E-04   -0.13675E-03   624   0.188E-01    0.136E-01
DAV:   3    -0.131997282477E+04   -0.46294E-04   -0.49961E-04   624   0.169E-01
   1 F= -.13199728E+04 E0= -.13199728E+04  d E =-.829783E-05  mag=     1.0000

  free  energy   TOTEN  =     -1319.97282477 eV
  energy  without entropy=    -1319.97281647  energy(sigma->0) =    -1319.97282062

 spin component 1
 k-point     1 :       0.2300    0.2280    0.2500
  band No.  band energies     occupation
    235       1.6577      1.00000
    236       1.7258      1.00000
    237       1.7479      1.00000
    238       1.8498      1.00000
    239       1.9215      1.00000
    240       3.2785      0.99993
    241       3.3860      0.00007
    242       3.4873      0.00000
    243       3.5583      0.00000
    244       3.6154      0.00000
    245       3.6522      0.00000
    246       3.7108      0.00000
 spin component 2
 k-point     1 :       0.2300    0.2280    0.2500
  band No.  band energies     occupation
    234       1.6638      1.00000
    235       1.6720      1.00000
    236       1.7438      1.00000
    237       1.7664      1.00000
    238       1.8676      1.00000
    239       1.9377      1.00000
    240       3.4036      0.00000
    241       3.4357      0.00000
    242       3.5673      0.00000
    243       3.6697      0.00000
    244       3.7130      0.00000
    245       3.7263      0.00000
```

This single point took 35 min of wall time on 16 CPU cores. Its potentials at the atoms were these, and are compared with those of the old charge's relaxed cell. Its atoms are F 1 to 8, S 9 to 33, Cs 34 to 57 and Re 58 to 65.

```
       1 -80.2889       2 -80.2554       3 -80.2816       4 -80.3073       5 -80.3399
       6 -80.2938       7 -80.3254       8 -80.3253       9 -91.7251      10 -91.7370
      11 -91.6841      12 -91.7203      13 -91.7062      14 -91.7283      15 -91.7652
      16 -91.6484      17 -91.7855      18 -91.7211      19 -91.6758      20 -91.6725
      21 -91.7414      22 -91.6841      23 -91.7649      24 -91.6920      25 -93.0763
      26 -91.7138      27 -91.7359      28 -91.7093      29 -91.7225      30 -91.7123
      31 -91.6757      32 -91.7177      33 -91.5953      34 -54.0154      35 -54.3298
      36 -54.2230      37 -54.1991      38 -54.1940      39 -54.7340      40 -53.9325
      41 -54.5802      42 -54.3254      43 -54.2436      44 -54.2201      45 -54.6849
      46 -54.0087      47 -54.6939      48 -54.2797      49 -54.2495      50 -54.2547
      51 -54.6498      52 -54.0693      53 -54.7239      54 -54.2311      55 -54.2932
      56 -54.3537      57 -54.5114      58 -50.8140      59 -50.7949      60 -50.8442
      61 -50.7128      62 -50.7877      63 -50.7769      64 -50.7909      65 -50.8031
```

Here p = 0.000, and C = −0.161 V with a scatter of 0.091 V, so the correction is 0.000 − 0.4209 × (0.000)² + 0.4209 × (−1.000)² − (−1.000)(−0.161) − (−1)(0.000) = +0.259 eV. Charge −1 then relaxes by (−1319.9728 + (0.259)) − (−1320.0812 + (0.082)) = 0.29 eV. At these atoms the electron is spread widely enough to count as a band's, so the defect's own relaxation energy may be larger than this.

The level is the difference of the two formation energies, 2.15 − (0.39) = 1.76 eV above the valence band. At charge −1 an electron is on a host Re 2.4 Å away. No band shape: the two structures differ by up to 6.6 Å, by a rebuilding or a change of site, so absorption and emission needn't belong to one cycle. A carrier spread out at the other charge's atoms, so the marked energies may be only bounds, with no band shape.

| The carrier comes from or goes to the | Zero-phonon line (eV) | Absorption (eV) | Emission (eV) | Width at 300 K (eV) |
|---|---|---|---|---|
| conduction band | 1.84 − 1.76 = 0.08 | 0.08 + 0.56 = 0.63 ± 0.08 | 0.08 − 0.29 = −0.21 ± 0.10 or less (so no light) |  |
| valence band | 1.76 | 1.76 + 0.29 = 2.05 ± 0.10 or more | 1.76 − 0.56 = 1.21 ± 0.08 |  |

### The S-on-F antisite (0/−1)

Among the native defects, the two relaxed states gave these values.

| State | E_defect − E_perfect (eV) | Far atoms' constant (V) | E_corr (eV) | E_f against the pure elements, at E_F = 0 (eV) |
|---|---|---|---|---|
| S-on-F antisite at 0 | 0.227 | 0.000 | 0.000 | 5.25 |
| S-on-F antisite at −1 | 2.305 | −0.039 | 0.160 | 6.00 |

At charge 0, with the atoms of charge −1, VASP ended with these iterations and levels, in eV.

```
       N       E                     dE             d eps       ncg     rms          rms(c)
DAV:   1    -0.131544687198E+04   -0.13154E+04   -0.14593E-02   672   0.262E-01    0.487E-01
DAV:   2    -0.131544518164E+04    0.16903E-02   -0.87850E-03   608   0.352E-01    0.982E-02
DAV:   3    -0.131544670393E+04   -0.15223E-02   -0.58075E-03   608   0.209E-01
   1 F= -.13154467E+04 E0= -.13154458E+04  d E =-.179750E-02  mag=     1.0000

  free  energy   TOTEN  =     -1315.44670393 eV
  energy  without entropy=    -1315.44490643  energy(sigma->0) =    -1315.44580518

 spin component 1
 k-point     1 :       0.2300    0.2280    0.2500
  band No.  band energies     occupation
    231       1.5227      1.00000
    232       1.5811      1.00000
    233       1.5946      1.00000
    234       1.6400      1.00000
    235       1.6872      1.00000
    236       1.8005      1.00000
    237       3.2220      0.00000
    238       3.3020      0.00000
    239       3.4309      0.00000
    240       3.5177      0.00000
    241       3.5338      0.00000
    242       3.5863      0.00000
 spin component 2
 k-point     1 :       0.2300    0.2280    0.2500
  band No.  band energies     occupation
    230       1.5561      1.00000
    231       1.6090      1.00000
    232       1.6388      1.00000
    233       1.6893      1.00000
    234       1.7494      1.00000
    235       1.8481      0.97237
    236       1.9023      0.02763
    237       3.2364      0.00000
    238       3.3119      0.00000
    239       3.4375      0.00000
    240       3.5270      0.00000
    241       3.5475      0.00000
```

This single point took 41 min of wall time on 16 CPU cores. Its potentials at the atoms were these, and are compared with those of the old charge's relaxed cell. Its atoms are F 1 to 7, S 8 to 32, Cs 33 to 56 and Re 57 to 64.

```
       1 -80.2605       2 -80.2820       3 -80.2811       4 -80.2855       5 -80.2842
       6 -80.2953       7 -80.2437       8 -90.3081       9 -91.9117      10 -91.8493
      11 -91.9309      12 -91.8456      13 -91.9262      14 -91.8657      15 -91.8630
      16 -91.8913      17 -91.8018      18 -91.9151      19 -91.8477      20 -91.8399
      21 -91.8268      22 -91.8681      23 -91.8750      24 -91.9072      25 -91.8503
      26 -91.8388      27 -91.9250      28 -91.8607      29 -91.9037      30 -91.8398
      31 -91.8117      32 -91.7769      33 -53.9066      34 -54.3313      35 -53.9954
      36 -54.0501      37 -54.0250      38 -54.4375      39 -53.9498      40 -54.6457
      41 -54.2811      42 -54.2022      43 -54.2875      44 -54.7230      45 -53.9674
      46 -54.6785      47 -54.2219      48 -54.2286      49 -54.2852      50 -54.7700
      51 -53.9661      52 -54.6240      53 -54.2960      54 -54.2758      55 -54.2421
      56 -54.7468      57 -50.9728      58 -50.9910      59 -51.0395      60 -51.0339
      61 -51.0641      62 -51.0655      63 -51.0154      64 -51.0010
```

Here p = 0.526, and C = 0.089 V with a scatter of 0.067 V, so the correction is 0.160 − 0.4209 × (−0.474)² + 0.4209 × (0.526)² − (0.526)(0.089) − (+1)(−0.039) = +0.175 eV. Charge 0 then relaxes by (−1315.4458 + (0.175)) − (−1315.5278 + (0.000)) = 0.26 eV.

At charge −1, with the atoms of charge 0, VASP ended with these iterations and levels, in eV.

```
       N       E                     dE             d eps       ncg     rms          rms(c)
...
DAV:   3    -0.131329537089E+04   -0.21627E-02   -0.50360E-01   864   0.237E+00    0.193E+00
DAV:   4    -0.131329449620E+04    0.87470E-03   -0.88573E-02   848   0.112E+00    0.638E-01
DAV:   5    -0.131329628460E+04   -0.17884E-02   -0.34513E-02   872   0.680E-01    0.449E-01
DAV:   6    -0.131329613027E+04    0.15433E-03   -0.68326E-03   624   0.346E-01    0.219E-01
DAV:   7    -0.131329644280E+04   -0.31253E-03   -0.41565E-03   456   0.209E-01    0.161E-01
DAV:   8    -0.131329651318E+04   -0.70386E-04   -0.10351E-03   336   0.207E-01
   1 F= -.13132965E+04 E0= -.13132965E+04  d E =-.391398E-19

  free  energy   TOTEN  =     -1313.29651318 eV
  energy  without entropy=    -1313.29651318  energy(sigma->0) =    -1313.29651318

 k-point     1 :       0.2300    0.2280    0.2500
  band No.  band energies     occupation
    231       1.6958      2.00000
    232       1.7755      2.00000
    233       1.8867      2.00000
    234       2.2263      2.00000
    235       2.3217      2.00000
    236       2.4486      2.00000
    237       3.2485      0.00000
    238       3.3358      0.00000
    239       3.4564      0.00000
    240       3.5446      0.00000
    241       3.5909      0.00000
    242       3.6175      0.00000
```

This single point took 2 min of wall time on 16 CPU cores. Its potentials at the atoms were these, and are compared with those of the old charge's relaxed cell. Its atoms are F 1 to 7, S 8 to 32, Cs 33 to 56 and Re 57 to 64.

```
       1 -80.1611       2 -80.4253       3 -80.4937       4 -80.4977       5 -80.4897
       6 -80.5102       7 -80.1514       8 -89.0447       9 -91.9530      10 -91.7703
      11 -91.9568      12 -91.8416      13 -91.8125      14 -91.7353      15 -91.8689
      16 -91.9665      17 -91.7475      18 -91.9437      19 -91.6396      20 -91.7638
      21 -91.7309      22 -91.8047      23 -91.8568      24 -91.8614      25 -91.8559
      26 -91.8524      27 -91.9260      28 -91.8538      29 -91.9103      30 -91.7604
      31 -91.8067      32 -91.7432      33 -53.4246      34 -54.1924      35 -53.7455
      36 -53.7213      37 -53.7411      38 -54.2724      39 -54.1047      40 -54.8004
      41 -54.4082      42 -54.3910      43 -54.3940      44 -54.8576      45 -54.0970
      46 -54.8536      47 -54.3759      48 -54.3969      49 -54.4145      50 -54.8469
      51 -54.1357      52 -54.7189      53 -54.4594      54 -54.4503      55 -54.4264
      56 -54.8959      57 -50.8638      58 -50.9154      59 -51.0286      60 -51.0238
      61 -50.9450      62 -50.9581      63 -50.8879      64 -50.8297
```

Here p = 0.000, and C = −0.048 V with a scatter of 0.067 V, so the correction is 0.000 − 0.4209 × (0.000)² + 0.4209 × (−1.000)² − (−1.000)(−0.048) − (−1)(0.000) = +0.373 eV. Charge −1 then relaxes by (−1313.2965 + (0.373)) − (−1313.4497 + (0.160)) = 0.37 eV.

The level is the difference of the two formation energies, 6.00 − (5.25) = 0.76 eV above the valence band. Between the two relaxed structures the atoms move by ΔQ = √(Σ m Δr²) = 5.46 amu^½ Å, and the furthest by 0.25 Å. ΔQ counts only the supercell's atoms, so the frequency takes the relaxation energies E′ before any correction, 0.082 eV at charge 0 and 0.153 eV at −1. Taking that one coordinate as harmonic, ħω = ħ√(2E′)/ΔQ is then 4.8 and 6.6 meV. The Huang–Rhys factors, the corrected energies over those, are 53.5 and 55.8. An emission band's width is √(8 ln 2) S_g ħω_g √(coth(ħω_e/2kT)/S_e), where g is the state that it ends in and e the one that it starts from.

| The carrier comes from or goes to the | Zero-phonon line (eV) | Absorption (eV) | Emission (eV) | Width at 300 K (eV) |
|---|---|---|---|---|
| conduction band | 1.84 − 0.76 = 1.08 | 1.08 + 0.26 = 1.34 ± 0.06 | 1.08 − 0.37 = 0.72 ± 0.07 | 0.39 |
| valence band | 0.76 | 0.76 + 0.37 = 1.12 ± 0.07 | 0.76 − 0.26 = 0.50 ± 0.06 | 0.23 |

### The F interstitial (0/−1)

Among the native defects, the two relaxed states gave these values.

| State | E_defect − E_perfect (eV) | Far atoms' constant (V) | E_corr (eV) | E_f against the pure elements, at E_F = 0 (eV) |
|---|---|---|---|---|
| F interstitial at 0 | −5.062 | 0.000 | 0.000 | −2.21 |
| F interstitial at −1 | −2.970 | −0.022 | 0.178 | −1.42 |

At charge 0, with the atoms of charge −1, VASP ended with these iterations and levels, in eV.

```
       N       E                     dE             d eps       ncg     rms          rms(c)
DAV:   1    -0.132061638535E+04   -0.13206E+04   -0.49046E-03   624   0.258E-01    0.146E-01
DAV:   2    -0.132061647530E+04   -0.89951E-04   -0.10953E-03   616   0.291E-01    0.125E-01
DAV:   3    -0.132061651329E+04   -0.37992E-04   -0.41249E-04   576   0.188E-01
   1 F= -.13206165E+04 E0= -.13206165E+04  d E =-.237360E-04  mag=     1.0000

  free  energy   TOTEN  =     -1320.61651329 eV
  energy  without entropy=    -1320.61648956  energy(sigma->0) =    -1320.61650143

 spin component 1
 k-point     1 :       0.2300    0.2280    0.2500
  band No.  band energies     occupation
    235       1.4790      1.00000
    236       1.5196      1.00000
    237       1.5476      1.00000
    238       1.5917      1.00000
    239       1.6385      1.00000
    240       1.7100      1.00000
    241       3.0212      0.00000
    242       3.2417      0.00000
    243       3.3067      0.00000
    244       3.3896      0.00000
    245       3.4599      0.00000
    246       3.5356      0.00000
 spin component 2
 k-point     1 :       0.2300    0.2280    0.2500
  band No.  band energies     occupation
    234       1.4870      1.00000
    235       1.5407      1.00000
    236       1.6033      1.00000
    237       1.6481      1.00000
    238       1.6944      1.00000
    239       1.7463      0.99978
    240       1.8456      0.00022
    241       3.0635      0.00000
    242       3.2651      0.00000
    243       3.3410      0.00000
    244       3.4417      0.00000
    245       3.4647      0.00000
```

This single point took 23 min of wall time on 16 CPU cores. Its potentials at the atoms were these, and are compared with those of the old charge's relaxed cell. Its atoms are F 1 to 9, S 10 to 33, Cs 34 to 57 and Re 58 to 65.

```
       1 -80.2036       2 -80.2153       3 -80.3120       4 -80.3152       5 -80.2321
       6 -80.2914       7 -80.2656       8 -80.2196       9 -80.8776      10 -91.9334
      11 -91.9168      12 -91.9158      13 -91.9105      14 -91.7717      15 -91.8070
      16 -91.9185      17 -91.9116      18 -91.9371      19 -91.9198      20 -91.8802
      21 -91.8844      22 -91.9045      23 -91.7063      24 -91.9066      25 -91.6549
      26 -91.9341      27 -91.8954      28 -91.9052      29 -91.9075      30 -91.9550
      31 -91.9037      32 -91.9017      33 -91.9298      34 -53.7369      35 -54.6396
      36 -54.0378      37 -54.2661      38 -54.2232      39 -54.7035      40 -54.0096
      41 -54.6226      42 -54.3171      43 -54.3364      44 -54.3963      45 -54.7792
      46 -53.9877      47 -54.6739      48 -54.2059      49 -54.2351      50 -54.2797
      51 -54.7461      52 -54.0219      53 -54.6505      54 -54.3196      55 -54.2871
      56 -54.3656      57 -54.8443      58 -51.0734      59 -51.0723      60 -51.0824
      61 -51.0721      62 -51.2942      63 -51.2997      64 -51.0549      65 -51.0569
```

Here p = 0.526, and C = 0.107 V with a scatter of 0.078 V, so the correction is 0.178 − 0.4209 × (−0.474)² + 0.4209 × (0.526)² − (0.526)(0.107) − (+1)(−0.022) = +0.165 eV. Charge 0 then relaxes by (−1320.6165 + (0.165)) − (−1320.8167 + (0.000)) = 0.37 eV. At these atoms the hole is spread widely enough to count as a band's, so the defect's own relaxation energy may be larger than this.

At charge −1, with the atoms of charge 0, VASP ended with these iterations and levels, in eV.

```
       N       E                     dE             d eps       ncg     rms          rms(c)
...
DAV:   6    -0.131834873796E+04   -0.89881E-03   -0.18719E-02   816   0.474E-01    0.253E-01
DAV:   7    -0.131834918794E+04   -0.44998E-03   -0.71022E-03   440   0.207E-01    0.199E-01
DAV:   8    -0.131834947571E+04   -0.28777E-03   -0.43255E-03   368   0.230E-01    0.157E-01
DAV:   9    -0.131834976472E+04   -0.28901E-03   -0.31485E-03   416   0.158E-01    0.103E-01
DAV:  10    -0.131834990224E+04   -0.13753E-03   -0.16692E-03   312   0.192E-01    0.613E-02
DAV:  11    -0.131834998126E+04   -0.79021E-04   -0.10860E-03   312   0.113E-01
   1 F= -.13183500E+04 E0= -.13183500E+04  d E =-.102781E-24

  free  energy   TOTEN  =     -1318.34998126 eV
  energy  without entropy=    -1318.34998126  energy(sigma->0) =    -1318.34998126

 k-point     1 :       0.2300    0.2280    0.2500
  band No.  band energies     occupation
    235       1.4779      2.00000
    236       1.5240      2.00000
    237       1.6542      2.00000
    238       1.6997      2.00000
    239       2.3980      2.00000
    240       2.6823      2.00000
    241       3.1658      0.00000
    242       3.2693      0.00000
    243       3.3744      0.00000
    244       3.4817      0.00000
    245       3.4958      0.00000
    246       3.5451      0.00000
```

This single point took 3 min of wall time on 16 CPU cores. Its potentials at the atoms were these, and are compared with those of the old charge's relaxed cell. Its atoms are F 1 to 9, S 10 to 33, Cs 34 to 57 and Re 58 to 65.

```
       1 -80.3128       2 -80.2949       3 -80.4100       4 -80.4239       5 -80.3462
       6 -80.4732       7 -80.4107       8 -80.2912       9 -80.6998      10 -91.9467
      11 -91.9003      12 -91.9641      13 -91.9394      14 -91.1712      15 -91.1698
      16 -91.9648      17 -91.9590      18 -91.9252      19 -91.9304      20 -91.9579
      21 -91.9783      22 -92.0498      23 -91.2284      24 -92.0538      25 -91.2214
      26 -91.8350      27 -91.8688      28 -91.4918      29 -92.0361      30 -91.4727
      31 -92.0265      32 -91.9112      33 -91.8557      34 -53.7332      35 -54.5074
      36 -54.1328      37 -54.3397      38 -54.3232      39 -54.7474      40 -54.2330
      41 -54.8573      42 -54.3233      43 -54.3710      44 -54.3531      45 -54.8790
      46 -53.9047      47 -54.6768      48 -54.4541      49 -54.4630      50 -54.3930
      51 -54.8259      52 -54.2419      53 -54.7426      54 -54.2996      55 -54.2969
      56 -54.3283      57 -54.7477      58 -51.0514      59 -51.0351      60 -51.0358
      61 -51.0475      62 -50.4953      63 -50.5051      64 -51.1435      65 -51.1415
```

Here p = 0.000, and C = −0.025 V with a scatter of 0.036 V, so the correction is 0.000 − 0.4209 × (0.000)² + 0.4209 × (−1.000)² − (−1.000)(−0.025) − (−1)(0.000) = +0.396 eV. Charge −1 then relaxes by (−1318.3500 + (0.396)) − (−1318.7245 + (0.178)) = 0.59 eV.

The level is the difference of the two formation energies, −1.42 − (−2.21) = 0.79 eV above the valence band. A carrier spread out at the other charge's atoms, so the marked energies may be only bounds, with no band shape.

| The carrier comes from or goes to the | Zero-phonon line (eV) | Absorption (eV) | Emission (eV) | Width at 300 K (eV) |
|---|---|---|---|---|
| conduction band | 1.84 − 0.79 = 1.05 | 1.05 + 0.37 = 1.42 ± 0.06 or more | 1.05 − 0.59 = 0.46 ± 0.04 |  |
| valence band | 0.79 | 0.79 + 0.59 = 1.38 ± 0.04 | 0.79 − 0.37 = 0.42 ± 0.06 or less |  |

### The F-on-S antisite (+1/0)

Among the native defects, the two relaxed states gave these values.

| State | E_defect − E_perfect (eV) | Far atoms' constant (V) | E_corr (eV) | E_f against the pure elements, at E_F = 0 (eV) |
|---|---|---|---|---|
| F-on-S antisite at +1 | 0.767 | 0.055 | 0.144 | −2.63 |
| F-on-S antisite at 0 | 3.594 | 0.000 | 0.000 | −1.43 |

At charge +1, with the atoms of charge 0, VASP ended with these iterations and levels, in eV.

```
       N       E                     dE             d eps       ncg     rms          rms(c)
...
DAV:   6    -0.131441227943E+04    0.33722E-01   -0.18630E-01   864   0.206E+00    0.101E+00
DAV:   7    -0.131441304883E+04   -0.76940E-03   -0.10352E-01   856   0.116E+00    0.732E-01
DAV:   8    -0.131441269583E+04    0.35300E-03   -0.11092E-02   632   0.518E-01    0.508E-01
DAV:   9    -0.131441241290E+04    0.28293E-03   -0.27770E-03   568   0.220E-01    0.302E-01
DAV:  10    -0.131441219158E+04    0.22132E-03   -0.27857E-03   592   0.212E-01    0.117E-01
DAV:  11    -0.131441217295E+04    0.18631E-04   -0.36000E-04   328   0.175E-01
   1 F= -.13144122E+04 E0= -.13144122E+04  d E =-.165574E-11

  free  energy   TOTEN  =     -1314.41217295 eV
  energy  without entropy=    -1314.41217295  energy(sigma->0) =    -1314.41217295

 k-point     1 :       0.2300    0.2280    0.2500
  band No.  band energies     occupation
    231       1.4882      2.00000
    232       1.5663      2.00000
    233       1.6384      2.00000
    234       1.7095      2.00000
    235       1.7422      2.00000
    236       1.8669      2.00000
    237       2.0628      0.00000
    238       2.6772      0.00000
    239       2.9245      0.00000
    240       3.0735      0.00000
    241       3.3773      0.00000
    242       3.4557      0.00000
```

This single point took 5 min of wall time on 16 CPU cores. Its potentials at the atoms were these, and are compared with those of the old charge's relaxed cell. Its atoms are F 1 to 9, S 10 to 32, Cs 33 to 56 and Re 57 to 64.

```
       1 -80.2894       2 -80.3601       3 -83.1722       4 -80.3445       5 -80.3362
       6 -80.2237       7 -80.2308       8 -80.3121       9 -80.3800      10 -91.8152
      11 -91.8463      12 -91.8159      13 -91.8377      14 -92.4296      15 -91.8352
      16 -91.7630      17 -91.8735      18 -91.7852      19 -91.7042      20 -91.6958
      21 -91.7889      22 -92.3935      23 -91.7725      24 -92.7484      25 -91.7762
      26 -91.7434      27 -92.7566      28 -91.8021      29 -92.4474      30 -91.7616
      31 -91.7294      32 -91.7637      33 -54.4884      34 -54.8904      35 -54.3779
      36 -54.2868      37 -54.3039      38 -54.7262      39 -53.8775      40 -54.5334
      41 -54.4511      42 -54.4262      43 -54.4523      44 -54.7645      45 -54.2234
      46 -54.6367      47 -54.1624      48 -54.1594      49 -54.1619      50 -54.7679
      51 -53.9355      52 -54.6775      53 -54.3725      54 -54.3486      55 -54.4824
      56 -54.8728      57 -50.9438      58 -50.9632      59 -50.9226      60 -50.9191
      61 -51.8539      62 -52.1439      63 -50.8936      64 -50.8969
```

Here p = 0.000, and C = 0.008 V with a scatter of 0.044 V, so the correction is 0.000 − 0.4209 × (0.000)² + 0.4209 × (1.000)² − (1.000)(0.008) − (+1)(0.000) = +0.413 eV. Charge +1 then relaxes by (−1314.4122 + (0.413)) − (−1314.9881 + (0.144)) = 0.84 eV.

At charge 0, with the atoms of charge +1, VASP ended with these iterations and levels, in eV.

```
       N       E                     dE             d eps       ncg     rms          rms(c)
DAV:   1    -0.131188257875E+04   -0.13119E+04   -0.14027E-02   620   0.249E-01    0.160E-01
DAV:   2    -0.131188316712E+04   -0.58838E-03   -0.52690E-03   624   0.198E-01    0.164E-01
DAV:   3    -0.131188325266E+04   -0.85532E-04   -0.85595E-04   624   0.142E-01
   1 F= -.13118833E+04 E0= -.13118832E+04  d E =-.576354E-04  mag=     1.0000

  free  energy   TOTEN  =     -1311.88325266 eV
  energy  without entropy=    -1311.88319502  energy(sigma->0) =    -1311.88322384

 spin component 1
 k-point     1 :       0.2300    0.2280    0.2500
  band No.  band energies     occupation
    232       1.5068      1.00000
    233       1.5570      1.00000
    234       1.6228      1.00000
    235       1.6957      1.00000
    236       1.7904      1.00000
    237       3.1436      0.99942
    238       3.2355      0.00058
    239       3.3525      0.00000
    240       3.4290      0.00000
    241       3.4463      0.00000
    242       3.4920      0.00000
    243       3.5368      0.00000
 spin component 2
 k-point     1 :       0.2300    0.2280    0.2500
  band No.  band energies     occupation
    231       1.4922      1.00000
    232       1.5181      1.00000
    233       1.5741      1.00000
    234       1.6383      1.00000
    235       1.7111      1.00000
    236       1.8046      1.00000
    237       3.2581      0.00000
    238       3.3033      0.00000
    239       3.4483      0.00000
    240       3.5042      0.00000
    241       3.5522      0.00000
    242       3.5783      0.00000
```

This single point took 27 min of wall time on 16 CPU cores. Its potentials at the atoms were these, and are compared with those of the old charge's relaxed cell. Its atoms are F 1 to 9, S 10 to 32, Cs 33 to 56 and Re 57 to 64.

```
       1 -80.3623       2 -80.3845       3 -83.0932       4 -80.4646       5 -80.4245
       6 -80.3617       7 -80.4331       8 -80.4104       9 -80.3875      10 -91.8550
      11 -91.8737      12 -91.8824      13 -91.8862      14 -91.9046      15 -91.9032
      16 -91.8479      17 -91.8936      18 -91.8288      19 -91.8127      20 -91.8224
      21 -91.9049      22 -91.8824      23 -91.9033      24 -92.0492      25 -91.7652
      26 -91.7945      27 -92.0200      28 -91.8795      29 -91.9030      30 -91.8688
      31 -91.8294      32 -91.8310      33 -54.2044      34 -54.7037      35 -54.3694
      36 -54.3555      37 -54.3530      38 -54.8368      39 -54.1258      40 -54.7947
      41 -54.4014      42 -54.3884      43 -54.4711      44 -54.9108      45 -54.0557
      46 -54.7037      47 -54.4053      48 -54.3903      49 -54.3388      50 -54.8238
      51 -54.1258      52 -54.8196      53 -54.4005      54 -54.3566      55 -54.3834
      56 -54.7603      57 -50.9668      58 -50.9505      59 -50.9200      60 -50.9251
      61 -51.0507      62 -51.1236      63 -50.9449      64 -50.9591
```

Here p = −0.526, and C = −0.107 V with a scatter of 0.069 V, so the correction is 0.144 − 0.4209 × (0.474)² + 0.4209 × (−0.526)² − (−0.526)(−0.107) − (−1)(0.055) = +0.165 eV. Charge 0 then relaxes by (−1311.8832 + (0.165)) − (−1312.1605 + (0.000)) = 0.44 eV. At these atoms the electron is spread widely enough to count as a band's, so the defect's own relaxation energy may be larger than this.

The level is the difference of the two formation energies, −1.43 − (−2.63) = 1.20 eV above the valence band. A carrier spread out at the other charge's atoms, so the marked energies may be only bounds, with no band shape.

| The carrier comes from or goes to the | Zero-phonon line (eV) | Absorption (eV) | Emission (eV) | Width at 300 K (eV) |
|---|---|---|---|---|
| conduction band | 1.84 − 1.20 = 0.64 | 0.64 + 0.84 = 1.48 ± 0.05 | 0.64 − 0.44 = 0.20 ± 0.05 or less |  |
| valence band | 1.20 | 1.20 + 0.44 = 1.64 ± 0.05 or more | 1.20 − 0.84 = 0.36 ± 0.05 |  |

### The S vacancy (+2/+1)

Among the native defects, the two relaxed states gave these values.

| State | E_defect − E_perfect (eV) | Far atoms' constant (V) | E_corr (eV) | E_f against the pure elements, at E_F = 0 (eV) |
|---|---|---|---|---|
| S vacancy at +2 | 6.271 | 0.063 | 0.672 | 2.03 |
| S vacancy at +1 | 8.749 | 0.077 | 0.122 | 2.48 |

At charge +2, with the atoms of charge +1, VASP ended with these iterations and levels, in eV.

```
       N       E                     dE             d eps       ncg     rms          rms(c)
DAV:   1    -0.130841496709E+04   -0.13084E+04   -0.25715E-02   304   0.502E-01    0.808E-01
DAV:   2    -0.130841033477E+04    0.46323E-02   -0.47871E-03   304   0.508E-01    0.281E-01
DAV:   3    -0.130841331706E+04   -0.29823E-02   -0.11360E-03   280   0.365E-01    0.462E-01
DAV:   4    -0.130841227206E+04    0.10450E-02   -0.88234E-04   280   0.362E-01
   1 F= -.13084123E+04 E0= -.13084091E+04  d E =-.627314E-02

  free  energy   TOTEN  =     -1308.41227206 eV
  energy  without entropy=    -1308.40599892  energy(sigma->0) =    -1308.40913549

 k-point     1 :       0.2300    0.2280    0.2500
  band No.  band energies     occupation
    227       1.3995      2.00000
    228       1.4351      2.00000
    229       1.4776      2.00000
    230       1.5155      2.00000
    231       1.5590      2.00000
    232       1.6475      1.89043
    233       1.6927      0.10957
    234       2.7055      0.00000
    235       3.1321      0.00000
    236       3.1874      0.00000
    237       3.2966      0.00000
    238       3.3549      0.00000
```

This single point took 60 min of wall time on 16 CPU cores. Its potentials at the atoms were these, and are compared with those of the old charge's relaxed cell. Its atoms are F 1 to 8, S 9 to 31, Cs 32 to 55 and Re 56 to 63.

```
       1 -80.3863       2 -80.3219       3 -80.2370       4 -80.2923       5 -80.2594
       6 -80.2591       7 -80.2954       8 -80.3530       9 -91.9541      10 -91.9436
      11 -92.6384      12 -91.9690      13 -92.0156      14 -92.1171      15 -91.9554
      16 -92.4456      17 -91.9698      18 -92.0101      19 -91.9960      20 -91.9640
      21 -91.9855      22 -91.9679      23 -91.9853      24 -92.0201      25 -91.9987
      26 -91.9566      27 -92.0029      28 -91.9713      29 -91.9761      30 -92.1836
      31 -92.4368      32 -54.1263      33 -54.7616      34 -54.3928      35 -54.3673
      36 -54.3165      37 -54.9423      38 -53.9893      39 -54.5956      40 -54.2967
      41 -54.2887      42 -54.2888      43 -54.6957      44 -53.9936      45 -54.6580
      46 -54.2435      47 -54.2739      48 -54.2595      49 -54.7405      50 -54.0213
      51 -54.7376      52 -54.3621      53 -54.4218      54 -54.3054      55 -54.7968
      56 -51.1846      57 -51.5323      58 -51.1706      59 -51.1696      60 -51.1776
      61 -51.1599      62 -51.1683      63 -51.1605
```

Here p = −0.526, and C = 0.172 V with a scatter of 0.113 V, so the correction is 0.122 − 0.4209 × (0.474)² + 0.4209 × (1.474)² − (1.474)(0.172) − (+1)(0.077) = +0.611 eV. Charge +2 then relaxes by (−1308.4091 + (0.611)) − (−1309.4834 + (0.672)) = 1.01 eV.

At charge +1, with the atoms of charge +2, VASP ended with these iterations and levels, in eV.

```
       N       E                     dE             d eps       ncg     rms          rms(c)
DAV:   1    -0.130692237032E+04   -0.13069E+04   -0.44628E-03   592   0.234E-01    0.150E-01
DAV:   2    -0.130692248994E+04   -0.11962E-03   -0.13098E-03   592   0.160E-01    0.662E-02
DAV:   3    -0.130692252562E+04   -0.35687E-04   -0.38951E-04   592   0.155E-01
   1 F= -.13069225E+04 E0= -.13069225E+04  d E =-.204333E-12  mag=     1.0000

  free  energy   TOTEN  =     -1306.92252562 eV
  energy  without entropy=    -1306.92252562  energy(sigma->0) =    -1306.92252562

 spin component 1
 k-point     1 :       0.2300    0.2280    0.2500
  band No.  band energies     occupation
    228       1.4933      1.00000
    229       1.5320      1.00000
    230       1.6532      1.00000
    231       1.6919      1.00000
    232       1.8792      1.00000
    233       2.8399      1.00000
    234       3.1487      0.00000
    235       3.2313      0.00000
    236       3.3040      0.00000
    237       3.3429      0.00000
    238       3.4252      0.00000
    239       3.4553      0.00000
 spin component 2
 k-point     1 :       0.2300    0.2280    0.2500
  band No.  band energies     occupation
    227       1.4552      1.00000
    228       1.4949      1.00000
    229       1.5339      1.00000
    230       1.6579      1.00000
    231       1.7048      1.00000
    232       1.9935      1.00000
    233       3.1613      0.00000
    234       3.2457      0.00000
    235       3.3491      0.00000
    236       3.4338      0.00000
    237       3.4563      0.00000
    238       3.4759      0.00000
```

This single point took 37 min of wall time on 16 CPU cores. Its potentials at the atoms were these, and are compared with those of the old charge's relaxed cell. Its atoms are F 1 to 8, S 9 to 31, Cs 32 to 55 and Re 56 to 63.

```
       1 -80.4670       2 -80.4659       3 -80.3313       4 -80.3158       5 -80.3217
       6 -80.2976       7 -80.4145       8 -80.5221       9 -92.0569      10 -92.0424
      11 -93.0308      12 -91.8044      13 -91.8890      14 -91.7789      15 -91.9999
      16 -91.7873      17 -92.0199      18 -91.8829      19 -91.7996      20 -91.9260
      21 -91.9608      22 -91.8750      23 -91.9199      24 -91.9733      25 -91.9764
      26 -91.9307      27 -91.8726      28 -91.9943      29 -91.8956      30 -91.8930
      31 -91.8862      32 -54.0328      33 -54.7492      34 -54.6054      35 -54.5054
      36 -54.4392      37 -55.0989      38 -54.1095      39 -54.6579      40 -54.2834
      41 -54.4546      42 -54.2406      43 -54.5910      44 -54.1530      45 -54.8464
      46 -54.2589      47 -54.2881      48 -54.2314      49 -54.7688      50 -54.0115
      51 -54.6649      52 -54.3477      53 -54.6217      54 -54.4551      55 -54.8426
      56 -50.7984      57 -50.8105      58 -51.1423      59 -51.1388      60 -51.0563
      61 -51.0611      62 -51.0195      63 -51.0108
```

Here p = −1.053, and C = −0.002 V with a scatter of 0.043 V, so the correction is 0.672 − 0.4209 × (0.947)² + 0.4209 × (−0.053)² − (−0.053)(−0.002) − (−1)(0.063) = +0.358 eV. Charge +1 then relaxes by (−1306.9225 + (0.358)) − (−1307.0061 + (0.122)) = 0.32 eV.

The level is the difference of the two formation energies, 2.48 − (2.03) = 0.44 eV above the valence band. No band shape: the two structures differ by up to 1.4 Å, by a rebuilding or a change of site, so absorption and emission needn't belong to one cycle.

| The carrier comes from or goes to the | Zero-phonon line (eV) | Absorption (eV) | Emission (eV) | Width at 300 K (eV) |
|---|---|---|---|---|
| conduction band | 1.84 − 0.44 = 1.40 | 1.40 + 1.01 = 2.41 ± 0.17 | 1.40 − 0.32 = 1.08 ± 0.05 |  |
| valence band | 0.44 | 0.44 + 0.32 = 0.76 ± 0.05 | 0.44 − 1.01 = −0.57 ± 0.17 (so no light) |  |

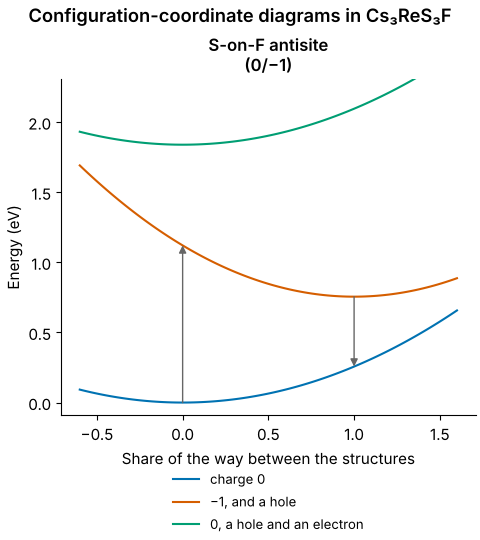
For one transition that has a band shape, each charge state's energy along the straight line between the two relaxed structures, drawn as a parabola through its two calculated points. The arrow up is absorption of an electron from the valence band into the defect, and any arrow down is emission as a hole is caught. The green curve is the blue one raised by the gap.

### Limits

Only two points fix each parabola, so a large change of structure is described roughly. No transition's strength was calculated, nor the rate at which it would pass without light, so these are where bands would lie and not how bright they would be. An absorption above the gap would be hidden by the crystal's own. The error bars leave out the cell's size and the functional.

### A later check

For the S vacancy (+2/+1), at the other charge's atoms, charge +2 lies 0.29 eV higher than the orbitals' levels imply, so a lower state, such as one with other spins, was probably missed, and absorption into it may start that much lower, and emission lie that much higher.
